# Simulated properties of Ba3Ta4Ga13, polymorph S6

Ba3Ta4Ga13 is treated as an alloy, with no charges. A structure search gave the polymorphs and their orderings their names. “The learned potential” is the interatomic potential of that search. These logs supplement a report on the compound, whose other calculations supply the inputs that aren't derived here.

S6, an ordered state, as partly relaxed in r²SCAN+rVV10 with no U, in fractional coordinates:
Cm; a 74.337, b 5.872, c 3.860, α 90.0, β 90.0, γ 90.0
Ba 2a 0.168 0.500 0.536
Ba 2a 0.453 0.000 0.531
Ba 2a 0.097 0.000 0.535
Ba 2a 0.417 0.500 0.523
Ba 2a 0.204 0.000 0.527
Ba 2a 0.349 0.500 0.524
Ta 4b 0.023 0.752 0.034
Ta 2a 0.001 0.000 0.534
Ta 2a 0.045 0.500 0.535
Ta 4b 0.274 0.252 0.024
Ta 2a 0.252 0.500 0.524
Ta 2a 0.296 0.000 0.524
Ga 2a 0.460 0.500 0.025
Ga 2a 0.005 0.500 0.534
Ga 4b 0.062 0.225 0.035
Ga 2a 0.103 0.500 0.036
Ga 2a 0.164 0.000 0.035
Ga 4b 0.485 0.782 0.033
Ga 2a 0.080 0.500 0.536
Ga 4b 0.133 0.273 0.036
Ga 2a 0.040 0.000 0.535
Ga 2a 0.142 0.000 0.536
Ga 2a 0.211 0.500 0.034
Ga 2a 0.256 0.000 0.524
Ga 4b 0.313 0.724 0.024
Ga 2a 0.355 0.000 0.024
Ga 2a 0.413 0.000 0.024
Ga 4b 0.236 0.781 0.025
Ga 2a 0.331 0.000 0.524
Ga 4b 0.382 0.278 0.024
Ga 2a 0.291 0.500 0.524
Ga 2a 0.390 0.000 0.524
Ba has 13 to 16 neighbours at 3.20–3.99 Å (uncounted ones from 3.64); Ta has 11 or 12 neighbours at 2.63–2.96 Å; Ga has 5 to 11 neighbours at 2.52–4.24 Å (uncounted ones from 2.85).

A calculation below may use another cell or other axes, or relax the structure again.

## Powder patterns and thermal motion of polymorph S6

DFT here is VASP in r²SCAN+rVV10.

The phonons here are calculated in the learned interatomic potential that was used for the structure search.

A powder pattern is how a laboratory would recognise the phase. The lines' places follow from the cell by Bragg's law, λ = 2d sin θ, and their strengths from the structure factor F = Σ f·exp(−2π² g·U·g)·exp(2πi g·r), summed over the atoms. Here g is the reciprocal vector of length 1/d, r an atom's place, U its tensor of mean square displacements, and f its scattering strength. For X-rays f starts at the atomic number and falls with sin θ/λ, and for neutrons it's a fixed length, which doesn't grow with the atomic number. Both come from standard tables for neutral, natural atoms. The wavelength is set to λ = 1.5406 Å (copper Kα₁) throughout.

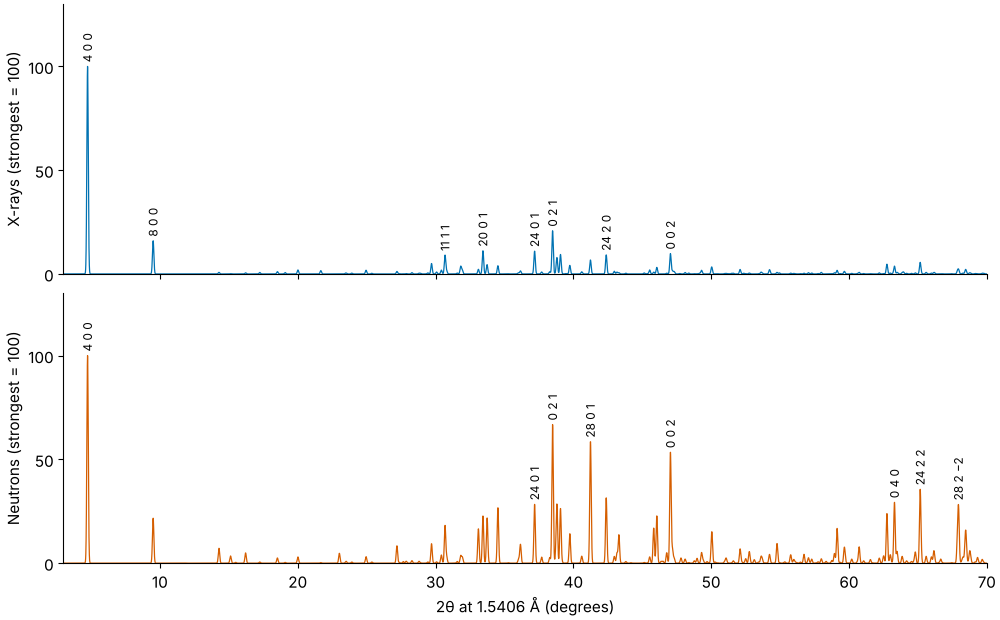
The calculated powder pattern of S6, for X-rays (top) and neutrons (bottom). Lines are given a full width of 0.12°, and some strong peaks are labelled, in the conventional cell of S6, by the reflection that adds the most at their top.

### Polymorph S6

DFT's static cell, in Cm, has a = 74.337, b = 5.872 and c = 3.860 Å, with α = 90.0°, β = 90.0° and γ = 90.0°. No thermal expansion could be calculated for it, so that cell is used, and a warm sample's lines would shift.

Its harmonic phonons in the learned potential aren't all real as interpolated, so no thermal factors are applied, and the lines at high angles are too strong.

#### The strongest X-ray line, worked through

For 4 0 0, d = 18.5842 Å, so 2θ = 4.75° and sin θ/λ = 0.0269 per Å. Each element's sum is over its atoms in the calculated cell of 40, and holds their phases.

| Element | f (electrons) | Sum, real part | Imaginary part |
| --- | --- | --- | --- |
| Ga | 30.78 | −1.652 | 2.490 |
| Ba | 55.47 | −1.745 | −2.337 |
| Ta | 72.60 | 6.160 | 4.094 |

Adding f times each sum gives |F| = 386.5 electrons. The line's strength is |F|² times the number of equivalent reflections, 2, times the Lorentz and polarisation factor (1 + cos²2θ)/(sin²θ·cos θ) = 1161.1. Neutrons have the same form without the factor 1 + cos²2θ.

#### Lines

From 2θ = 3.1° to 70°, 151 distinct reflections reach 1% of the strongest for X-rays or for neutrons. These are the 150 strongest. Reflections that overlap are listed apart.

| h k l | d (Å) | 2θ (°) | Equivalents | X-ray F (electrons) | X-ray strength (strongest = 100) | Neutron F (fm) | Neutron strength (strongest = 100) |
| --- | --- | --- | --- | --- | --- | --- | --- |
| 4 0 0 | 18.5842 | 4.75 | 2 | 386.5 | 100.0 | 40.8 | 100.0 |
| 8 0 0 | 9.2921 | 9.51 | 2 | 310.1 | 16.0 | 37.9 | 21.6 |
| 12 0 0 | 6.1947 | 14.29 | 2 | 102.5 | 0.8 | 32.6 | 7.1 |
| 1 1 0 | 5.8536 | 15.12 | 4 | 32.0 | 0.1 | 17.0 | 3.5 |
| 5 1 0 | 5.4613 | 16.22 | 4 | 68.9 | 0.5 | 21.7 | 4.9 |
| 9 1 0 | 4.7858 | 18.52 | 4 | 114.2 | 1.1 | 17.6 | 2.5 |
| 11 1 0 | 4.4324 | 20.02 | 4 | 161.8 | 1.9 | 20.8 | 3.0 |
| 13 1 0 | 4.0966 | 21.68 | 4 | 160.5 | 1.6 | 6.7 | 0.3 |
| 0 0 1 | 3.8602 | 23.02 | 2 | 19.4 | 0.0 | 42.4 | 4.8 |
| 8 0 −1 | 3.5649 | 24.96 | 2 | 196.1 | 0.9 | 26.3 | 1.6 |
| 8 0 1 | 3.5647 | 24.96 | 2 | 196.9 | 0.9 | 26.3 | 1.6 |
| 12 0 −1 | 3.2763 | 27.20 | 2 | 177.0 | 0.6 | 46.6 | 4.2 |
| 12 0 1 | 3.2760 | 27.20 | 2 | 177.2 | 0.6 | 46.8 | 4.2 |
| 9 1 −1 | 3.0047 | 29.71 | 4 | 286.9 | 2.6 | 38.2 | 4.7 |
| 9 1 1 | 3.0045 | 29.71 | 4 | 274.6 | 2.4 | 37.7 | 4.6 |
| 0 2 0 | 2.9359 | 30.42 | 2 | 350.1 | 1.9 | 50.3 | 3.9 |
| 11 1 −1 | 2.9111 | 30.69 | 4 | 387.6 | 4.5 | 54.8 | 9.2 |
| 11 1 1 | 2.9109 | 30.69 | 4 | 390.9 | 4.5 | 53.8 | 8.8 |
| 4 2 0 | 2.9000 | 30.81 | 4 | 214.7 | 1.4 | 30.7 | 2.9 |
| 13 1 −1 | 2.8095 | 31.83 | 4 | 253.8 | 1.8 | 23.0 | 1.5 |
| 13 1 1 | 2.8094 | 31.83 | 4 | 261.7 | 1.9 | 26.6 | 2.0 |
| 8 2 0 | 2.7995 | 31.94 | 4 | 257.7 | 1.8 | 31.9 | 2.9 |
| 15 1 −1 | 2.7035 | 33.11 | 4 | 215.3 | 1.2 | 56.2 | 8.4 |
| 15 1 1 | 2.7033 | 33.11 | 4 | 204.6 | 1.1 | 55.5 | 8.2 |
| 20 0 −1 | 2.6775 | 33.44 | 2 | 671.4 | 5.6 | 93.3 | 11.3 |
| 20 0 1 | 2.6773 | 33.44 | 2 | 674.5 | 5.6 | 93.7 | 11.4 |
| 28 0 0 | 2.6549 | 33.73 | 2 | 556.3 | 3.7 | 102.5 | 13.4 |
| 12 2 0 | 2.6530 | 33.76 | 4 | 182.7 | 0.8 | 58.3 | 8.7 |
| 17 1 −1 | 2.5958 | 34.52 | 4 | 291.6 | 2.0 | 73.9 | 13.4 |
| 17 1 1 | 2.5957 | 34.53 | 4 | 294.5 | 2.0 | 73.7 | 13.3 |
| 16 2 0 | 2.4819 | 36.16 | 4 | 263.5 | 1.4 | 62.9 | 8.9 |
| 24 0 −1 | 2.4159 | 37.19 | 2 | 746.7 | 5.5 | 114.5 | 14.0 |
| 24 0 1 | 2.4157 | 37.19 | 2 | 752.2 | 5.5 | 115.8 | 14.3 |
| 21 1 −1 | 2.3843 | 37.70 | 4 | 155.4 | 0.5 | 26.0 | 1.4 |
| 21 1 1 | 2.3841 | 37.70 | 4 | 158.8 | 0.5 | 26.8 | 1.5 |
| 29 1 0 | 2.3492 | 38.28 | 4 | 239.9 | 1.1 | 36.6 | 2.7 |
| 0 2 1 | 2.3368 | 38.49 | 4 | 1071.1 | 20.8 | 182.3 | 66.8 |
| 32 0 0 | 2.3230 | 38.73 | 2 | 224.3 | 0.4 | 62.7 | 3.9 |
| 4 2 −1 | 2.3186 | 38.81 | 4 | 467.7 | 3.9 | 83.0 | 13.6 |
| 4 2 1 | 2.3186 | 38.81 | 4 | 466.9 | 3.9 | 82.8 | 13.6 |
| 20 2 0 | 2.3039 | 39.07 | 4 | 731.3 | 9.4 | 115.9 | 26.3 |
| 8 2 −1 | 2.2663 | 39.74 | 4 | 350.6 | 2.1 | 61.2 | 7.1 |
| 8 2 1 | 2.2662 | 39.74 | 4 | 350.1 | 2.1 | 61.1 | 7.1 |
| 31 1 0 | 2.2200 | 40.61 | 4 | 248.9 | 1.0 | 42.6 | 3.3 |
| 28 0 −1 | 2.1875 | 41.24 | 2 | 618.4 | 3.0 | 156.8 | 21.8 |
| 28 0 1 | 2.1874 | 41.24 | 2 | 620.6 | 3.0 | 157.2 | 21.9 |
| 12 2 −1 | 2.1865 | 41.26 | 4 | 45.7 | 0.0 | 47.0 | 3.9 |
| 12 2 1 | 2.1864 | 41.26 | 4 | 45.0 | 0.0 | 47.2 | 4.0 |
| 25 1 −1 | 2.1863 | 41.26 | 4 | 160.1 | 0.4 | 47.6 | 4.0 |
| 25 1 1 | 2.1862 | 41.26 | 4 | 157.0 | 0.4 | 47.2 | 4.0 |
| 24 2 0 | 2.1308 | 42.39 | 4 | 791.6 | 9.2 | 136.4 | 31.4 |
| 33 1 0 | 2.1032 | 42.97 | 4 | 302.2 | 1.3 | 44.3 | 3.2 |
| 27 1 −1 | 2.0942 | 43.16 | 4 | 175.4 | 0.4 | 38.0 | 2.4 |
| 27 1 1 | 2.0940 | 43.17 | 4 | 180.5 | 0.5 | 38.4 | 2.4 |
| 16 2 −1 | 2.0877 | 43.30 | 4 | 144.2 | 0.3 | 64.7 | 6.8 |
| 16 2 1 | 2.0876 | 43.31 | 4 | 144.1 | 0.3 | 64.4 | 6.8 |
| 32 0 −1 | 1.9905 | 45.54 | 2 | 392.5 | 1.0 | 45.1 | 1.5 |
| 32 0 1 | 1.9903 | 45.54 | 2 | 392.8 | 1.0 | 44.7 | 1.5 |
| 20 2 −1 | 1.9784 | 45.83 | 4 | 189.5 | 0.4 | 75.6 | 8.4 |
| 20 2 1 | 1.9783 | 45.83 | 4 | 190.2 | 0.4 | 75.6 | 8.4 |
| 28 2 0 | 1.9692 | 46.06 | 4 | 511.1 | 3.2 | 124.7 | 22.8 |
| 5 3 0 | 1.9405 | 46.78 | 4 | 182.5 | 0.4 | 59.4 | 5.0 |
| 0 0 2 | 1.9301 | 47.04 | 2 | 1298.1 | 9.7 | 274.6 | 53.2 |
| 7 3 0 | 1.9249 | 47.18 | 4 | 166.9 | 0.3 | 37.6 | 2.0 |
| 31 1 −1 | 1.9245 | 47.19 | 4 | 211.9 | 0.5 | 40.0 | 2.2 |
| 31 1 1 | 1.9244 | 47.19 | 4 | 225.8 | 0.6 | 40.5 | 2.3 |
| 4 0 −2 | 1.9198 | 47.31 | 2 | 314.9 | 0.6 | 41.2 | 1.2 |
| 4 0 2 | 1.9197 | 47.31 | 2 | 313.1 | 0.6 | 40.4 | 1.1 |
| 37 1 0 | 1.9009 | 47.81 | 4 | 36.3 | 0.0 | 42.0 | 2.4 |
| 40 0 0 | 1.8584 | 48.97 | 2 | 146.3 | 0.1 | 59.4 | 2.3 |
| 33 1 −1 | 1.8469 | 49.30 | 4 | 292.5 | 0.9 | 44.0 | 2.5 |
| 33 1 1 | 1.8468 | 49.30 | 4 | 287.9 | 0.9 | 44.1 | 2.5 |
| 32 2 0 | 1.8217 | 50.03 | 4 | 475.8 | 2.3 | 76.6 | 7.5 |
| 36 0 −1 | 1.8208 | 50.05 | 2 | 327.0 | 0.5 | 70.7 | 3.2 |
| 36 0 1 | 1.8207 | 50.06 | 2 | 327.1 | 0.5 | 70.4 | 3.1 |
| 15 3 0 | 1.8204 | 50.07 | 4 | 106.3 | 0.1 | 29.8 | 1.1 |
| 17 3 0 | 1.7865 | 51.09 | 4 | 164.2 | 0.3 | 44.4 | 2.4 |
| 28 2 −1 | 1.7542 | 52.10 | 4 | 340.5 | 1.1 | 53.3 | 3.4 |
| 28 2 1 | 1.7541 | 52.10 | 4 | 341.0 | 1.1 | 53.3 | 3.4 |
| 3 3 −1 | 1.7414 | 52.51 | 4 | 94.8 | 0.1 | 29.6 | 1.0 |
| 3 3 1 | 1.7414 | 52.51 | 4 | 98.9 | 0.1 | 30.9 | 1.1 |
| 5 3 −1 | 1.7338 | 52.76 | 4 | 143.2 | 0.2 | 43.4 | 2.2 |
| 5 3 1 | 1.7338 | 52.76 | 4 | 144.6 | 0.2 | 43.0 | 2.2 |
| 41 1 0 | 1.7324 | 52.80 | 4 | 97.2 | 0.1 | 38.0 | 1.7 |
| 9 3 −1 | 1.7080 | 53.62 | 4 | 219.1 | 0.4 | 35.2 | 1.4 |
| 9 3 1 | 1.7080 | 53.62 | 4 | 215.3 | 0.4 | 36.0 | 1.5 |
| 11 3 −1 | 1.6902 | 54.22 | 4 | 270.8 | 0.6 | 35.9 | 1.4 |
| 11 3 1 | 1.6902 | 54.23 | 4 | 273.8 | 0.6 | 35.5 | 1.4 |
| 40 0 −1 | 1.6745 | 54.78 | 2 | 298.5 | 0.4 | 90.0 | 4.4 |
| 40 0 1 | 1.6744 | 54.78 | 2 | 299.8 | 0.4 | 90.2 | 4.5 |
| 32 2 −1 | 1.6475 | 55.75 | 4 | 113.1 | 0.1 | 31.4 | 1.1 |
| 32 2 1 | 1.6474 | 55.75 | 4 | 112.2 | 0.1 | 31.1 | 1.0 |
| 15 3 −1 | 1.6466 | 55.79 | 4 | 117.1 | 0.1 | 32.5 | 1.1 |
| 15 3 1 | 1.6465 | 55.79 | 4 | 108.8 | 0.1 | 31.8 | 1.1 |
| 17 3 −1 | 1.6213 | 56.73 | 4 | 155.6 | 0.2 | 45.1 | 2.1 |
| 17 3 1 | 1.6213 | 56.73 | 4 | 159.7 | 0.2 | 45.5 | 2.1 |
| 0 2 2 | 1.6128 | 57.06 | 4 | 285.5 | 0.6 | 50.2 | 2.6 |
| 8 2 −2 | 1.5891 | 57.99 | 4 | 214.5 | 0.3 | 31.8 | 1.0 |
| 8 2 2 | 1.5890 | 57.99 | 4 | 216.3 | 0.3 | 31.9 | 1.0 |
| 40 2 0 | 1.5703 | 58.75 | 4 | 135.5 | 0.1 | 36.3 | 1.3 |
| 21 3 −1 | 1.5657 | 58.94 | 4 | 203.7 | 0.3 | 49.1 | 2.4 |
| 21 3 1 | 1.5656 | 58.94 | 4 | 202.8 | 0.3 | 48.5 | 2.3 |
| 28 0 −2 | 1.5612 | 59.13 | 2 | 459.7 | 0.7 | 102.4 | 5.1 |
| 28 0 2 | 1.5611 | 59.13 | 2 | 460.2 | 0.7 | 102.2 | 5.1 |
| 12 2 −2 | 1.5608 | 59.15 | 4 | 147.4 | 0.1 | 57.7 | 3.2 |
| 12 2 2 | 1.5607 | 59.15 | 4 | 148.1 | 0.2 | 58.6 | 3.3 |
| 48 0 0 | 1.5487 | 59.65 | 2 | 559.6 | 1.1 | 111.5 | 6.0 |
| 23 3 1 | 1.5359 | 60.20 | 4 | 148.6 | 0.1 | 32.8 | 1.0 |
| 16 2 −2 | 1.5236 | 60.74 | 4 | 220.8 | 0.3 | 62.8 | 3.7 |
| 16 2 2 | 1.5236 | 60.74 | 4 | 224.3 | 0.3 | 62.6 | 3.7 |
| 29 1 −2 | 1.4914 | 62.20 | 4 | 214.5 | 0.3 | 38.0 | 1.3 |
| 29 1 2 | 1.4913 | 62.20 | 4 | 193.8 | 0.2 | 35.1 | 1.1 |
| 32 0 −2 | 1.4846 | 62.51 | 2 | 183.6 | 0.1 | 62.4 | 1.7 |
| 32 0 2 | 1.4845 | 62.52 | 2 | 184.3 | 0.1 | 62.7 | 1.8 |
| 20 2 −2 | 1.4795 | 62.75 | 4 | 621.5 | 2.3 | 115.3 | 11.8 |
| 20 2 2 | 1.4795 | 62.75 | 4 | 625.8 | 2.4 | 116.0 | 12.0 |
| 27 3 −1 | 1.4743 | 63.00 | 4 | 190.4 | 0.2 | 47.5 | 2.0 |
| 27 3 1 | 1.4743 | 63.00 | 4 | 195.0 | 0.2 | 48.3 | 2.1 |
| 49 1 0 | 1.4688 | 63.26 | 4 | 193.0 | 0.2 | 34.2 | 1.0 |
| 0 4 0 | 1.4680 | 63.30 | 2 | 1103.6 | 3.6 | 254.6 | 28.5 |
| 44 2 0 | 1.4643 | 63.48 | 4 | 252.7 | 0.4 | 73.5 | 4.7 |
| 4 4 0 | 1.4634 | 63.52 | 4 | 277.9 | 0.5 | 38.1 | 1.3 |
| 31 1 −2 | 1.4566 | 63.85 | 4 | 194.0 | 0.2 | 40.0 | 1.4 |
| 31 1 2 | 1.4565 | 63.86 | 4 | 231.3 | 0.3 | 45.1 | 1.8 |
| 8 4 0 | 1.4500 | 64.18 | 4 | 231.3 | 0.3 | 35.9 | 1.1 |
| 48 0 −1 | 1.4374 | 64.81 | 2 | 307.1 | 0.3 | 78.7 | 2.6 |
| 48 0 1 | 1.4373 | 64.82 | 2 | 308.2 | 0.3 | 78.8 | 2.6 |
| 24 2 −2 | 1.4305 | 65.16 | 4 | 675.6 | 2.5 | 135.4 | 15.5 |
| 24 2 2 | 1.4304 | 65.16 | 4 | 681.9 | 2.6 | 136.9 | 15.8 |
| 52 0 0 | 1.4296 | 65.21 | 2 | 498.1 | 0.7 | 122.8 | 6.3 |
| 33 1 −2 | 1.4221 | 65.59 | 4 | 272.8 | 0.4 | 46.2 | 1.8 |
| 33 1 2 | 1.4220 | 65.60 | 4 | 247.6 | 0.3 | 42.3 | 1.5 |
| 51 1 0 | 1.4147 | 65.98 | 4 | 266.6 | 0.4 | 59.6 | 2.9 |
| 31 3 −1 | 1.4114 | 66.16 | 4 | 234.2 | 0.3 | 57.5 | 2.7 |
| 31 3 1 | 1.4113 | 66.16 | 4 | 251.2 | 0.3 | 59.4 | 2.9 |
| 37 3 0 | 1.4020 | 66.66 | 4 | 50.3 | 0.0 | 48.9 | 2.0 |
| 33 3 −1 | 1.3799 | 67.87 | 4 | 368.7 | 0.7 | 83.3 | 5.5 |
| 33 3 1 | 1.3798 | 67.87 | 4 | 363.2 | 0.7 | 83.2 | 5.5 |
| 28 2 −2 | 1.3784 | 67.95 | 4 | 437.1 | 1.0 | 123.9 | 12.2 |
| 28 2 2 | 1.3783 | 67.95 | 4 | 441.9 | 1.0 | 125.0 | 12.4 |
| 48 2 0 | 1.3698 | 68.44 | 4 | 376.8 | 0.7 | 106.9 | 9.0 |
| 44 2 −1 | 1.3692 | 68.47 | 4 | 377.3 | 0.7 | 53.5 | 2.3 |
| 44 2 1 | 1.3691 | 68.48 | 4 | 381.4 | 0.7 | 54.0 | 2.3 |
| 5 3 −2 | 1.3685 | 68.51 | 4 | 157.1 | 0.1 | 59.3 | 2.8 |
| 5 3 2 | 1.3685 | 68.51 | 4 | 153.4 | 0.1 | 59.3 | 2.8 |
| 53 1 0 | 1.3642 | 68.76 | 4 | 314.6 | 0.5 | 79.3 | 4.9 |
| 7 3 −2 | 1.3629 | 68.83 | 4 | 136.6 | 0.1 | 38.0 | 1.1 |
| 7 3 2 | 1.3629 | 68.83 | 4 | 152.1 | 0.1 | 37.3 | 1.1 |
| 37 1 −2 | 1.3544 | 69.32 | 4 | 27.4 | 0.0 | 42.0 | 1.4 |
| 37 1 2 | 1.3543 | 69.33 | 4 | 25.5 | 0.0 | 41.8 | 1.4 |

### Limits

Texture, absorption, anomalous scattering and diffuse scattering are left out. No thermal factors or expansion could be calculated for S6, since too many of its interpolated phonons in the learned potential are imaginary.

DFT did not finish relaxing S6, so its peaks' angles, and their shifts in the learned potential's cell, are for a cell that isn't at DFT's minimum.
